# Simulated properties of RbXeF3, polymorph S20

The nominal charges in RbXeF3 are Rb +1, Xe +2 and F -1. A structure search gave the polymorphs and their orderings their names. Our DFT code, like VASP, is a plane-wave DFT code. These logs supplement a report on the compound, whose other calculations supply the inputs that aren't derived here.

## Carrier masses of RbXeF3 (S20)

The bands are VASP's, in r²SCAN, with a Hubbard U where the polymorph has one.

The values are those of state S20, which stands for the polymorph.

### The bands

The cell, in Å, is the one relaxed in r²SCAN+rVV10, with 20 atoms. Tensors below are in its Cartesian frame, directions in square brackets are the nearest short multiples of its vectors, within 8°, and k-points are fractions of its reciprocal vectors.

```
    4.2940    -0.0214     0.0004
   -0.0833     5.4716    -0.0020
   -0.4918    -0.3043    18.8578
```

The density was found in r²SCAN without spin–orbit coupling, in VASP, with plane waves to 500 eV on a 6×5×2 mesh. rVV10, which serves the forces, is left out.

VASP printed these iterations, with the energy, its change and the residuals:

```
       N       E                     dE             d eps       ncg     rms          rms(c)
DAV:   1    -0.227066847889E+03   -0.22707E+03   -0.10548E+01  9960   0.229E+01    0.252E+01
DAV:   2    -0.226793150073E+03    0.27370E+00   -0.27712E+00  9520   0.102E+01    0.300E+00
DAV:   3    -0.226612830493E+03    0.18032E+00   -0.38527E-01 10328   0.281E+00    0.729E+00
DAV:   4    -0.226544563159E+03    0.68267E-01   -0.75029E-02  9872   0.185E+00    0.253E+00
DAV:   5    -0.226440822234E+03    0.10374E+00   -0.13057E-01 10488   0.227E+00    0.437E+00
DAV:   6    -0.226438164656E+03    0.26576E-02   -0.39948E-02  8664   0.820E-01    0.245E+00
DAV:   7    -0.226433781015E+03    0.43836E-02   -0.72365E-03 11280   0.343E-01    0.168E+00
DAV:   8    -0.226431999805E+03    0.17812E-02   -0.12364E-03  9384   0.189E-01    0.844E-01
DAV:   9    -0.226429283098E+03    0.27167E-02   -0.10104E-02  9256   0.513E-01    0.543E+00
DAV:  10    -0.226428216221E+03    0.10669E-02   -0.25868E-03  8368   0.195E-01    0.297E+00
DAV:  11    -0.226427953850E+03    0.26237E-03   -0.25331E-03 10256   0.143E-01    0.548E-01
DAV:  12    -0.226428002374E+03   -0.48524E-04   -0.12105E-04  5416   0.617E-02    0.682E-01
DAV:  13    -0.226427993530E+03    0.88441E-05   -0.20803E-05  4032   0.377E-02    0.702E-01
DAV:  14    -0.226427942243E+03    0.51287E-04   -0.52446E-05  4520   0.411E-02    0.269E-01
DAV:  15    -0.226427949228E+03   -0.69848E-05   -0.18737E-05  4136   0.373E-02    0.112E-01
DAV:  16    -0.226427940982E+03    0.82459E-05   -0.12853E-05  4000   0.246E-02    0.118E-02
DAV:  17    -0.226427941678E+03   -0.69575E-06   -0.77121E-06  3872   0.255E-02
   1 F= -.22642794E+03 E0= -.22642794E+03  d E =-.208568E-19
```

Transport needs the bands' slopes within a few kT of each edge, which a uniform mesh smooths over where a valley is narrow. So the levels were found on a 10×8×4 mesh. No band bends sharply enough near an edge to need a finer spacing there. The mesh has 164 distinct k-points. 12 valence and 4 conduction bands come within 1.2 eV of the edges, and BoltzTraP2 fitted each by a Fourier series that reaches 139 Å in real space. The density, the levels and the fit took 1404 s on 16 CPUs (Intel Xeon).

These are the levels in eV that VASP returned at the 160 k-points that come nearest to either edge, with the nearest first. V1 is the highest valence level and C1 the lowest conduction level.

| k | V3 | V2 | V1 | C1 | C2 | C3 |
| --- | --- | --- | --- | --- | --- | --- |
| (0, 0, 0.25) | −1.2088 | −1.1404 | −1.1370 | 1.6682 | 1.7700 | 1.8654 |
| (0, 0, 0.5) | −1.2088 | −1.1405 | −1.1371 | 1.6682 | 1.7699 | 1.8656 |
| (0, 0, 0) | −1.2088 | −1.1405 | −1.1372 | 1.6682 | 1.7701 | 1.8653 |
| (0.1, 0, 0.5) | −1.2080 | −1.1434 | −1.1399 | 1.6287 | 1.7216 | 1.8167 |
| (0.1, 0, 0) | −1.2081 | −1.1435 | −1.1400 | 1.6287 | 1.7218 | 1.8164 |
| (0.1, 0, −0.25) | −1.2081 | −1.1434 | −1.1400 | 1.6287 | 1.7217 | 1.8166 |
| (0.1, 0, 0.25) | −1.2081 | −1.1436 | −1.1401 | 1.6286 | 1.7217 | 1.8165 |
| (0.2, 0, 0.25) | −1.2059 | −1.1520 | −1.1482 | 1.5367 | 1.6092 | 1.6964 |
| (0.2, 0, 0.5) | −1.2058 | −1.1520 | −1.1482 | 1.5366 | 1.6094 | 1.6965 |
| (0.2, 0, 0) | −1.2060 | −1.1520 | −1.1483 | 1.5367 | 1.6090 | 1.6963 |
| (0.2, 0, −0.25) | −1.2059 | −1.1520 | −1.1483 | 1.5367 | 1.6091 | 1.6965 |
| (0.2, −0.375, 0) | −1.4017 | −1.3763 | −1.3620 | 1.1585 | 1.2316 | 1.3176 |
| (0.2, −0.375, −0.25) | −1.3999 | −1.3795 | −1.3604 | 1.1590 | 1.2307 | 1.3179 |
| (0.2, −0.375, 0.25) | −1.4000 | −1.3774 | −1.3620 | 1.1591 | 1.2307 | 1.3180 |
| (0.2, −0.375, 0.5) | −1.3977 | −1.3811 | −1.3606 | 1.1597 | 1.2298 | 1.3182 |
| (0.3, −0.375, 0) | −1.3646 | −1.3489 | −1.3311 | 1.1613 | 1.2726 | 1.4070 |
| (0.3, −0.375, 0.25) | −1.3645 | −1.3503 | −1.3307 | 1.1613 | 1.2726 | 1.4070 |
| (0.3, −0.375, 0.5) | −1.3647 | −1.3518 | −1.3296 | 1.1614 | 1.2727 | 1.4070 |
| (0.3, −0.375, −0.25) | −1.3648 | −1.3505 | −1.3301 | 1.1614 | 1.2726 | 1.4070 |
| (0.3, 0, 0.5) | −1.2019 | −1.1644 | −1.1602 | 1.4454 | 1.4930 | 1.5595 |
| (0.3, 0, 0) | −1.2020 | −1.1643 | −1.1603 | 1.4459 | 1.4922 | 1.5596 |
| (0.3, 0, 0.25) | −1.2018 | −1.1644 | −1.1603 | 1.4457 | 1.4925 | 1.5596 |
| (0.3, 0, −0.25) | −1.2021 | −1.1644 | −1.1603 | 1.4456 | 1.4926 | 1.5595 |
| (0.2, 0.5, 0) | −1.3962 | −1.3896 | −1.3717 | 1.1799 | 1.3023 | 1.3119 |
| (0.2, 0.5, 0.25) | −1.3958 | −1.3900 | −1.3720 | 1.1800 | 1.3021 | 1.3118 |
| (0.2, 0.5, −0.25) | −1.3964 | −1.3910 | −1.3708 | 1.1801 | 1.3021 | 1.3119 |
| (0.2, 0.5, 0.5) | −1.3959 | −1.3915 | −1.3710 | 1.1802 | 1.3019 | 1.3119 |
| (0.4, 0, −0.25) | −1.1957 | −1.1777 | −1.1734 | 1.3975 | 1.4141 | 1.4539 |
| (0.4, 0, 0) | −1.1957 | −1.1778 | −1.1735 | 1.3978 | 1.4136 | 1.4540 |
| (0.4, 0, 0.5) | −1.1957 | −1.1778 | −1.1735 | 1.3973 | 1.4142 | 1.4540 |
| (0.4, 0, 0.25) | −1.1957 | −1.1778 | −1.1736 | 1.3977 | 1.4138 | 1.4540 |
| (0.5, 0, 0) | −1.1878 | −1.1864 | −1.1840 | 1.3886 | 1.4003 | 1.4124 |
| (0.5, 0, 0.5) | −1.1877 | −1.1864 | −1.1840 | 1.3887 | 1.4004 | 1.4124 |
| (0.5, 0, 0.25) | −1.1878 | −1.1865 | −1.1841 | 1.3886 | 1.4002 | 1.4124 |
| (0.1, 0.5, 0) | −1.4473 | −1.4351 | −1.4203 | 1.1941 | 1.2571 | 1.2666 |
| (0.1, 0.5, 0.25) | −1.4473 | −1.4354 | −1.4205 | 1.1952 | 1.2570 | 1.2656 |
| (0.1, 0.5, −0.25) | −1.4466 | −1.4352 | −1.4210 | 1.1952 | 1.2570 | 1.2652 |
| (0.1, 0.5, 0.5) | −1.4464 | −1.4355 | −1.4211 | 1.1963 | 1.2569 | 1.2643 |
| (0.3, 0.5, 0) | −1.3653 | −1.3589 | −1.3357 | 1.2158 | 1.3695 | 1.3996 |
| (0.3, 0.5, 0.25) | −1.3654 | −1.3593 | −1.3357 | 1.2158 | 1.3695 | 1.3996 |
| (0.3, 0.5, 0.5) | −1.3653 | −1.3599 | −1.3354 | 1.2158 | 1.3696 | 1.3996 |
| (0.3, 0.5, −0.25) | −1.3652 | −1.3595 | −1.3354 | 1.2158 | 1.3695 | 1.3997 |
| (0, 0.125, 0.5) | −1.2915 | −1.2177 | −1.2134 | 1.5954 | 1.6891 | 1.7717 |
| (0, 0.125, 0) | −1.2917 | −1.2177 | −1.2135 | 1.5954 | 1.6892 | 1.7710 |
| (0, 0.125, 0.25) | −1.2918 | −1.2178 | −1.2135 | 1.5953 | 1.6891 | 1.7713 |
| (0, 0.125, −0.25) | −1.2916 | −1.2177 | −1.2135 | 1.5954 | 1.6891 | 1.7714 |
| (0.2, 0.375, 0) | −1.3899 | −1.3810 | −1.3689 | 1.2233 | 1.3160 | 1.4679 |
| (0.2, 0.375, −0.25) | −1.3893 | −1.3819 | −1.3685 | 1.2233 | 1.3159 | 1.4679 |
| (0.2, 0.375, 0.25) | −1.3896 | −1.3815 | −1.3691 | 1.2234 | 1.3159 | 1.4679 |
| (0.2, 0.375, 0.5) | −1.3890 | −1.3825 | −1.3686 | 1.2234 | 1.3158 | 1.4679 |
| (0.1, 0.125, 0.5) | −1.2916 | −1.2192 | −1.2156 | 1.6090 | 1.6148 | 1.7612 |
| (0.3, −0.25, 0) | −1.3614 | −1.3267 | −1.3181 | 1.2250 | 1.2748 | 1.3464 |
| (0.1, 0.125, 0.25) | −1.2918 | −1.2193 | −1.2158 | 1.6095 | 1.6143 | 1.7612 |
| (0.1, 0.125, −0.25) | −1.2917 | −1.2192 | −1.2158 | 1.6092 | 1.6146 | 1.7613 |
| (0.1, 0.125, 0) | −1.2919 | −1.2193 | −1.2159 | 1.6096 | 1.6141 | 1.7612 |
| (0.3, −0.25, −0.25) | −1.3614 | −1.3290 | −1.3163 | 1.2252 | 1.2744 | 1.3464 |
| (0.3, −0.25, 0.25) | −1.3610 | −1.3296 | −1.3164 | 1.2253 | 1.2743 | 1.3465 |
| (0.3, −0.25, 0.5) | −1.3612 | −1.3314 | −1.3150 | 1.2256 | 1.2740 | 1.3466 |
| (0.1, −0.125, 0.5) | −1.2901 | −1.2228 | −1.2174 | 1.5151 | 1.5940 | 1.7018 |
| (0.1, −0.125, 0) | −1.2902 | −1.2227 | −1.2175 | 1.5154 | 1.5934 | 1.7019 |
| (0.1, −0.125, −0.25) | −1.2902 | −1.2228 | −1.2175 | 1.5152 | 1.5937 | 1.7019 |
| (0.1, −0.125, 0.25) | −1.2901 | −1.2228 | −1.2176 | 1.5152 | 1.5937 | 1.7018 |
| (0.4, −0.375, 0) | −1.3514 | −1.3488 | −1.3266 | 1.2270 | 1.3671 | 1.5308 |
| (0.4, −0.375, 0.25) | −1.3543 | −1.3468 | −1.3268 | 1.2270 | 1.3672 | 1.5309 |
| (0.4, −0.375, 0.5) | −1.3549 | −1.3466 | −1.3270 | 1.2270 | 1.3672 | 1.5308 |
| (0.4, −0.375, −0.25) | −1.3524 | −1.3481 | −1.3268 | 1.2271 | 1.3672 | 1.5309 |
| (0.2, 0.125, 0.5) | −1.2896 | −1.2267 | −1.2236 | 1.4682 | 1.5664 | 1.7129 |
| (0.2, 0.125, 0.25) | −1.2897 | −1.2267 | −1.2237 | 1.4681 | 1.5664 | 1.7128 |
| (0.2, 0.125, −0.25) | −1.2898 | −1.2267 | −1.2238 | 1.4682 | 1.5664 | 1.7129 |
| (0.2, 0.125, 0) | −1.2900 | −1.2267 | −1.2239 | 1.4681 | 1.5664 | 1.7128 |
| (0, 0.5, 0) | −1.4764 | −1.4728 | −1.4623 | 1.2355 | 1.2447 | 1.2584 |
| (0.1, −0.375, 0) | −1.4459 | −1.4258 | −1.4089 | 1.2356 | 1.2670 | 1.2824 |
| (0.2, −0.125, 0.5) | −1.2867 | −1.2332 | −1.2268 | 1.4185 | 1.4646 | 1.5364 |
| (0.2, −0.125, 0) | −1.2867 | −1.2332 | −1.2269 | 1.4198 | 1.4623 | 1.5376 |
| (0.2, −0.125, 0.25) | −1.2867 | −1.2332 | −1.2269 | 1.4192 | 1.4633 | 1.5371 |
| (0.2, −0.125, −0.25) | −1.2866 | −1.2333 | −1.2269 | 1.4189 | 1.4636 | 1.5369 |
| (0, 0.5, 0.25) | −1.4796 | −1.4731 | −1.4609 | 1.2376 | 1.2465 | 1.2563 |
| (0.1, −0.375, 0.25) | −1.4489 | −1.4238 | −1.4098 | 1.2376 | 1.2643 | 1.2834 |
| (0.1, −0.375, −0.25) | −1.4445 | −1.4264 | −1.4088 | 1.2382 | 1.2627 | 1.2844 |
| (0, 0.5, 0.5) | −1.4832 | −1.4737 | −1.4597 | 1.2403 | 1.2486 | 1.2536 |
| (0.1, −0.375, 0.5) | −1.4476 | −1.4245 | −1.4099 | 1.2407 | 1.2597 | 1.2850 |
| (0.3, 0.125, 0.5) | −1.2838 | −1.2379 | −1.2351 | 1.3681 | 1.4879 | 1.6196 |
| (0.3, 0.125, 0.25) | −1.2842 | −1.2378 | −1.2352 | 1.3681 | 1.4879 | 1.6195 |
| (0.3, 0.125, 0) | −1.2848 | −1.2378 | −1.2354 | 1.3681 | 1.4878 | 1.6194 |
| (0.3, 0.125, −0.25) | −1.2842 | −1.2380 | −1.2354 | 1.3681 | 1.4878 | 1.6195 |
| (0.1, 0.375, 0) | −1.4367 | −1.4337 | −1.4208 | 1.2451 | 1.2969 | 1.4084 |
| (0.1, 0.375, 0.25) | −1.4365 | −1.4325 | −1.4214 | 1.2453 | 1.2969 | 1.4082 |
| (0.1, 0.375, −0.25) | −1.4376 | −1.4311 | −1.4222 | 1.2453 | 1.2971 | 1.4081 |
| (0.1, 0.375, 0.5) | −1.4374 | −1.4299 | −1.4234 | 1.2454 | 1.2970 | 1.4077 |
| (0.4, −0.25, 0.5) | −1.3513 | −1.3269 | −1.3158 | 1.2465 | 1.3336 | 1.4446 |
| (0.4, −0.25, −0.25) | −1.3477 | −1.3298 | −1.3150 | 1.2465 | 1.3336 | 1.4445 |
| (0.4, −0.25, 0) | −1.3465 | −1.3303 | −1.3148 | 1.2466 | 1.3337 | 1.4446 |
| (0.4, −0.25, 0.25) | −1.3503 | −1.3274 | −1.3157 | 1.2466 | 1.3337 | 1.4446 |
| (0.3, −0.125, 0) | −1.2798 | −1.2470 | −1.2397 | 1.3627 | 1.3775 | 1.4141 |
| (0.3, −0.125, −0.25) | −1.2797 | −1.2469 | −1.2397 | 1.3615 | 1.3796 | 1.4133 |
| (0.3, −0.125, 0.25) | −1.2799 | −1.2471 | −1.2398 | 1.3628 | 1.3774 | 1.4139 |
| (0.3, −0.125, 0.5) | −1.2797 | −1.2471 | −1.2398 | 1.3616 | 1.3795 | 1.4132 |
| (0.4, 0.125, 0.5) | −1.2753 | −1.2502 | −1.2481 | 1.3504 | 1.4083 | 1.5122 |
| (0.4, 0.125, 0.25) | −1.2755 | −1.2503 | −1.2483 | 1.3503 | 1.4083 | 1.5121 |
| (0.4, 0.125, −0.25) | −1.2755 | −1.2505 | −1.2483 | 1.3503 | 1.4083 | 1.5120 |
| (0.4, 0.125, 0) | −1.2757 | −1.2504 | −1.2484 | 1.3503 | 1.4083 | 1.5120 |
| (0.4, −0.125, 0) | −1.2710 | −1.2605 | −1.2525 | 1.3407 | 1.3620 | 1.4059 |
| (0.4, −0.125, −0.25) | −1.2708 | −1.2603 | −1.2526 | 1.3408 | 1.3619 | 1.4060 |
| (0.4, −0.125, 0.25) | −1.2710 | −1.2606 | −1.2527 | 1.3409 | 1.3617 | 1.4060 |
| (0.4, −0.125, 0.5) | −1.2709 | −1.2604 | −1.2527 | 1.3410 | 1.3615 | 1.4060 |
| (0.3, 0.25, 0.25) | −1.3531 | −1.3350 | −1.3090 | 1.2669 | 1.4473 | 1.6088 |
| (0.3, 0.25, 0) | −1.3526 | −1.3368 | −1.3078 | 1.2670 | 1.4472 | 1.6088 |
| (0.3, 0.25, 0.5) | −1.3530 | −1.3312 | −1.3115 | 1.2670 | 1.4473 | 1.6088 |
| (0.3, 0.25, −0.25) | −1.3527 | −1.3334 | −1.3100 | 1.2670 | 1.4473 | 1.6088 |
| (0.5, 0.125, 0.25) | −1.2653 | −1.2615 | −1.2599 | 1.3523 | 1.4050 | 1.4236 |
| (0.5, 0.125, 0.5) | −1.2653 | −1.2613 | −1.2599 | 1.3523 | 1.4050 | 1.4237 |
| (0.5, 0.125, −0.25) | −1.2653 | −1.2614 | −1.2599 | 1.3523 | 1.4050 | 1.4236 |
| (0.5, 0.125, 0) | −1.2652 | −1.2616 | −1.2601 | 1.3523 | 1.4050 | 1.4236 |
| (0.4, 0.5, 0.25) | −1.3594 | −1.3545 | −1.3258 | 1.2713 | 1.4402 | 1.4852 |
| (0.4, 0.5, 0.5) | −1.3593 | −1.3537 | −1.3267 | 1.2713 | 1.4402 | 1.4852 |
| (0.4, 0.5, 0) | −1.3592 | −1.3547 | −1.3250 | 1.2714 | 1.4403 | 1.4852 |
| (0.4, 0.5, −0.25) | −1.3592 | −1.3541 | −1.3259 | 1.2714 | 1.4402 | 1.4851 |
| (0.2, −0.25, 0) | −1.3955 | −1.3580 | −1.3449 | 1.2778 | 1.3065 | 1.3251 |
| (0.2, −0.25, −0.25) | −1.3927 | −1.3603 | −1.3436 | 1.2783 | 1.3059 | 1.3251 |
| (0.2, −0.25, 0.25) | −1.3931 | −1.3587 | −1.3451 | 1.2797 | 1.3030 | 1.3266 |
| (0.2, −0.25, 0.5) | −1.3907 | −1.3613 | −1.3438 | 1.2805 | 1.3024 | 1.3266 |
| (0.3, 0.375, 0.5) | −1.3607 | −1.3521 | −1.3272 | 1.2814 | 1.3367 | 1.5071 |
| (0.3, 0.375, 0) | −1.3606 | −1.3545 | −1.3250 | 1.2815 | 1.3367 | 1.5071 |
| (0.3, 0.375, 0.25) | −1.3608 | −1.3536 | −1.3258 | 1.2815 | 1.3366 | 1.5071 |
| (0.3, 0.375, −0.25) | −1.3603 | −1.3529 | −1.3262 | 1.2815 | 1.3367 | 1.5072 |
| (0, 0.375, 0) | −1.4729 | −1.4636 | −1.4546 | 1.2816 | 1.3159 | 1.3386 |
| (0, 0.375, −0.25) | −1.4719 | −1.4668 | −1.4527 | 1.2821 | 1.3155 | 1.3398 |
| (0, 0.375, 0.25) | −1.4738 | −1.4657 | −1.4533 | 1.2822 | 1.3154 | 1.3397 |
| (0, 0.375, 0.5) | −1.4716 | −1.4694 | −1.4517 | 1.2827 | 1.3149 | 1.3409 |
| (0.2, 0.25, 0) | −1.3742 | −1.3701 | −1.3485 | 1.2876 | 1.4762 | 1.6348 |
| (0.2, 0.25, −0.25) | −1.3797 | −1.3626 | −1.3508 | 1.2876 | 1.4762 | 1.6348 |
| (0.2, 0.25, 0.25) | −1.3772 | −1.3664 | −1.3495 | 1.2877 | 1.4762 | 1.6348 |
| (0.2, 0.25, 0.5) | −1.3809 | −1.3596 | −1.3529 | 1.2877 | 1.4761 | 1.6348 |
| (0.5, 0.5, 0) | −1.3757 | −1.3709 | −1.3290 | 1.2977 | 1.4707 | 1.5212 |
| (0.5, 0.5, 0.25) | −1.3748 | −1.3701 | −1.3304 | 1.2977 | 1.4706 | 1.5212 |
| (0.5, 0.5, 0.5) | −1.3741 | −1.3690 | −1.3316 | 1.2977 | 1.4706 | 1.5211 |
| (0.5, 0.375, 0) | −1.3660 | −1.3599 | −1.3275 | 1.3010 | 1.4604 | 1.5031 |
| (0.5, 0.375, 0.25) | −1.3653 | −1.3607 | −1.3280 | 1.3011 | 1.4604 | 1.5031 |
| (0.5, 0.375, 0.5) | −1.3680 | −1.3603 | −1.3288 | 1.3011 | 1.4605 | 1.5031 |
| (0.5, 0.375, −0.25) | −1.3680 | −1.3595 | −1.3281 | 1.3011 | 1.4604 | 1.5031 |
| (0.4, 0.25, 0) | −1.3548 | −1.3256 | −1.3008 | 1.3372 | 1.3916 | 1.5398 |
| (0.4, 0.25, 0.25) | −1.3509 | −1.3270 | −1.3011 | 1.3372 | 1.3916 | 1.5399 |
| (0.4, 0.25, 0.5) | −1.3472 | −1.3287 | −1.3018 | 1.3371 | 1.3916 | 1.5399 |
| (0.4, 0.25, −0.25) | −1.3512 | −1.3268 | −1.3018 | 1.3372 | 1.3916 | 1.5398 |
| (0.5, 0.25, 0) | −1.3460 | −1.3411 | −1.3233 | 1.3163 | 1.4356 | 1.4602 |
| (0.5, 0.25, 0.25) | −1.3461 | −1.3434 | −1.3227 | 1.3163 | 1.4356 | 1.4602 |
| (0.5, 0.25, 0.5) | −1.3492 | −1.3428 | −1.3226 | 1.3163 | 1.4357 | 1.4602 |
| (0.5, 0.25, −0.25) | −1.3476 | −1.3412 | −1.3231 | 1.3164 | 1.4357 | 1.4602 |
| (0.4, 0.375, 0) | −1.3613 | −1.3455 | −1.3136 | 1.3395 | 1.3937 | 1.5109 |
| (0.4, 0.375, 0.25) | −1.3590 | −1.3465 | −1.3144 | 1.3394 | 1.3937 | 1.5108 |
| (0.4, 0.375, −0.25) | −1.3591 | −1.3460 | −1.3147 | 1.3394 | 1.3937 | 1.5109 |
| (0.4, 0.375, 0.5) | −1.3564 | −1.3472 | −1.3155 | 1.3394 | 1.3937 | 1.5109 |
| (0.1, −0.25, 0.5) | −1.4039 | −1.3934 | −1.3863 | 1.3590 | 1.3936 | 1.4461 |
| (0.1, −0.25, 0.25) | −1.4036 | −1.3939 | −1.3860 | 1.3599 | 1.3917 | 1.4469 |
| (0.1, −0.25, −0.25) | −1.4059 | −1.3931 | −1.3856 | 1.3599 | 1.3917 | 1.4470 |
| (0.1, −0.25, 0) | −1.4055 | −1.3934 | −1.3852 | 1.3607 | 1.3898 | 1.4478 |
| (0.1, 0.25, 0) | −1.4106 | −1.3940 | −1.3847 | 1.3931 | 1.4724 | 1.6091 |
| (0.1, 0.25, 0.25) | −1.4116 | −1.3930 | −1.3853 | 1.3931 | 1.4725 | 1.6090 |
| (0.1, 0.25, 0.5) | −1.4143 | −1.3920 | −1.3856 | 1.3932 | 1.4726 | 1.6089 |
| (0.1, 0.25, −0.25) | −1.4130 | −1.3930 | −1.3850 | 1.3932 | 1.4725 | 1.6090 |

BoltzTraP2 returned −1.1370 eV for the valence band's top and 1.1462 eV for the conduction band's bottom. Their difference is a gap of 2.283 eV, against 2.314 eV in the run that relaxed the cell, which had rVV10 and other settings. A semilocal gap is too narrow, and a hybrid functional widens it by mixing in exact exchange. In separate runs in our DFT code, the dielectric-dependent hybrid of r²SCAN made this state's gap 4.029 eV wider than r²SCAN did, so for transport the two sides were moved that much further apart. That matters only for carriers that heat excites across it, and leaves the masses as they are.

A series can swing between its points, so 40 further k-points beside the edges were calculated and kept out of the fit:

| k | V1 calculated | V1 fitted | C1 calculated | C1 fitted |
| --- | --- | --- | --- | --- |
| (0.003, −0.009, −0.011) | −1.1376 | −1.1375 | 1.6677 | 1.6676 |
| (−0.016, −0.007, 0.028) | −1.1374 | −1.1374 | 1.6675 | 1.6677 |
| (−0.01, 0.024, −0.071) | −1.1401 | −1.1397 | 1.6638 | 1.6631 |
| (−0.041, 0.044, 0.057) | −1.1477 | −1.1462 | 1.6432 | 1.6394 |
| (0.003, −0.009, 0.239) | −1.1374 | −1.1374 | 1.6677 | 1.6676 |
| (−0.016, −0.007, 0.278) | −1.1373 | −1.1372 | 1.6675 | 1.6677 |
| (−0.01, 0.024, 0.179) | −1.1401 | −1.1395 | 1.6639 | 1.6631 |
| (−0.041, 0.044, 0.307) | −1.1477 | −1.1461 | 1.6432 | 1.6394 |
| (0.003, −0.009, 0.489) | −1.1375 | −1.1374 | 1.6676 | 1.6676 |
| (−0.016, −0.007, −0.472) | −1.1374 | −1.1373 | 1.6674 | 1.6677 |
| (−0.01, 0.024, 0.429) | −1.1400 | −1.1395 | 1.6639 | 1.6631 |
| (−0.041, 0.044, −0.443) | −1.1477 | −1.1461 | 1.6431 | 1.6394 |
| (0.103, −0.009, −0.011) | −1.1407 | −1.1406 | 1.6221 | 1.6211 |
| (0.084, −0.007, 0.028) | −1.1395 | −1.1393 | 1.6369 | 1.6358 |
| (0.09, 0.024, −0.071) | −1.1422 | −1.1418 | 1.6429 | 1.6468 |
| (0.059, 0.044, 0.057) | −1.1479 | −1.1466 | 1.6568 | 1.6638 |
| (0.103, −0.009, 0.239) | −1.1407 | −1.1407 | 1.6221 | 1.6210 |
| (0.084, −0.007, 0.278) | −1.1396 | −1.1394 | 1.6368 | 1.6357 |
| (0.09, 0.024, 0.179) | −1.1421 | −1.1419 | 1.6430 | 1.6467 |
| (0.059, 0.044, 0.307) | −1.1478 | −1.1465 | 1.6568 | 1.6637 |
| (0.203, −0.384, −0.011) | −1.3618 | −1.3609 | 1.1541 | 1.1541 |
| (0.184, −0.382, 0.028) | −1.3695 | −1.3685 | 1.1627 | 1.1641 |
| (0.19, −0.351, −0.071) | −1.3626 | −1.3661 | 1.1770 | 1.1777 |
| (0.159, −0.331, 0.057) | −1.3743 | −1.3824 | 1.2189 | 1.2189 |
| (0.203, −0.384, 0.239) | −1.3619 | −1.3610 | 1.1545 | 1.1546 |
| (0.184, −0.382, 0.278) | −1.3695 | −1.3686 | 1.1636 | 1.1650 |
| (0.19, −0.351, 0.179) | −1.3636 | −1.3669 | 1.1776 | 1.1783 |
| (0.159, −0.331, 0.307) | −1.3749 | −1.3828 | 1.2213 | 1.2205 |
| (0.203, −0.384, 0.489) | −1.3604 | −1.3596 | 1.1551 | 1.1551 |
| (0.184, −0.382, −0.472) | −1.3683 | −1.3673 | 1.1641 | 1.1657 |
| (0.19, −0.351, 0.429) | −1.3623 | −1.3658 | 1.1787 | 1.1794 |
| (0.159, −0.331, −0.443) | −1.3735 | −1.3818 | 1.2223 | 1.2211 |
| (0.203, −0.384, −0.261) | −1.3602 | −1.3593 | 1.1546 | 1.1546 |
| (0.184, −0.382, −0.222) | −1.3681 | −1.3671 | 1.1632 | 1.1647 |
| (0.19, −0.351, −0.321) | −1.3614 | −1.3649 | 1.1783 | 1.1788 |
| (0.159, −0.331, −0.193) | −1.3731 | −1.3814 | 1.2198 | 1.2194 |
| (0.303, −0.384, −0.011) | −1.3313 | −1.3309 | 1.1629 | 1.1628 |
| (0.284, −0.382, 0.028) | −1.3351 | −1.3347 | 1.1555 | 1.1551 |
| (0.29, −0.351, −0.071) | −1.3306 | −1.3320 | 1.1609 | 1.1614 |
| (0.259, −0.331, 0.057) | −1.3366 | −1.3398 | 1.1660 | 1.1677 |

Over all the bands, weighted by how near each level is to its edge, the root mean square miss is 2.3 meV. The series overshoots the calculated edges by 12 meV at most.

### Valleys and band edges

A valley is a minimum of a band's distance from the gap. Minima with a barrier of under 15 meV between them count as one valley, which is placed at a point of symmetry if it holds one, and its depth is that of its lowest point. These lie within 0.3 eV of their edge. Copies are those that symmetry makes, less any that are joined in that way, and more copies or bands hold more carriers at the same energy.

| Carriers | k | Depth (eV) | Copies | Bands |
| --- | --- | --- | --- | --- |
| holes | (0, 0, 0.5) | 0.000 | 1 | 2 |
| holes | (0.5, 0, 0.5) | 0.051 | 1 | 1 |
| holes | (0.5, 0, 0) | 0.061 | 1 | 1 |
| holes | (0.357, 0.069, 0.083) | 0.145 | 2 | 1 |
| holes | (0.357, −0.069, 0.208) | 0.158 | 2 | 1 |
| holes | (0.5, 0, 0) | 0.196 | 1 | 1 |
| holes | (0.5, 0, 0.5) | 0.203 | 1 | 1 |
| holes | (0.5, 0, 0.5) | 0.227 | 1 | 1 |
| holes | (0.5, 0, 0) | 0.236 | 1 | 2 |
| holes | (0.5, 0, 0.5) | 0.255 | 1 | 1 |
| electrons | (0.238, −0.403, 0) | 0.000 | 2 | 1 |
| electrons | (0.202, −0.361, 0.5) | 0.082 | 2 | 1 |
| electrons | (0, 0.5, 0.5) | 0.105 | 1 | 1 |
| electrons | (0, 0.5, 0.5) | 0.122 | 1 | 1 |
| electrons | (0.5, 0, 0) | 0.286 | 1 | 1 |

The highest valence band is 0.33 eV wide among the calculated points, and the lowest conduction band 0.51 eV.

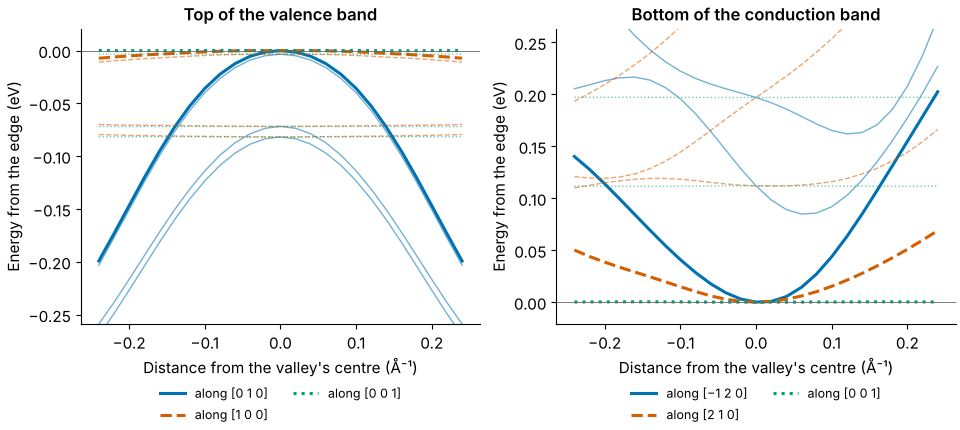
The interpolated bands of RbXeF3 (S20) near each edge, in r²SCAN, along the three principal axes of that side's conductivity. Thick lines are the band at the edge, and thin ones any of the next three that come into view. The two panels have their own scales.

The band at the holes' edge, in eV from that edge, through k = (0, 0, 0.5):

| Distance (Å⁻¹) | Along [0 1 0] | Along [1 0 0] | Along [0 0 1] |
| --- | --- | --- | --- |
| −0.24 | −0.1992 | −0.0073 | 0.0000 |
| −0.22 | −0.1734 | −0.0061 | −0.0001 |
| −0.20 | −0.1469 | −0.0051 | −0.0001 |
| −0.18 | −0.1205 | −0.0042 | −0.0002 |
| −0.16 | −0.0955 | −0.0034 | −0.0002 |
| −0.14 | −0.0726 | −0.0027 | −0.0002 |
| −0.12 | −0.0526 | −0.0019 | −0.0001 |
| −0.10 | −0.0359 | −0.0012 | 0.0000 |
| −0.08 | −0.0225 | −0.0007 | 0.0000 |
| −0.06 | −0.0124 | −0.0003 | 0.0000 |
| −0.04 | −0.0054 | −0.0001 | 0.0000 |
| −0.02 | −0.0014 | −0.0001 | −0.0001 |
| 0.00 | −0.0001 | −0.0001 | −0.0001 |
| 0.02 | −0.0014 | −0.0001 | −0.0001 |
| 0.04 | −0.0054 | −0.0001 | 0.0000 |
| 0.06 | −0.0124 | −0.0003 | 0.0000 |
| 0.08 | −0.0225 | −0.0007 | 0.0000 |
| 0.10 | −0.0359 | −0.0012 | 0.0000 |
| 0.12 | −0.0526 | −0.0019 | −0.0001 |
| 0.14 | −0.0726 | −0.0027 | −0.0002 |
| 0.16 | −0.0955 | −0.0034 | −0.0002 |
| 0.18 | −0.1205 | −0.0042 | −0.0002 |
| 0.20 | −0.1469 | −0.0051 | −0.0001 |
| 0.22 | −0.1734 | −0.0061 | −0.0001 |
| 0.24 | −0.1992 | −0.0073 | 0.0000 |

Its rise is its mean move away from the gap at ±0.04 Å⁻¹, and a parabola has m/mₑ = 3.81 eV Å² × k² over that rise. These masses are the fitted series' at this one point, and the next section's average over all the warm carriers.

| Along | Rise (meV) | Mass (mₑ) |
| --- | --- | --- |
| [0 1 0] | 5.30 | 1.2 |
| [1 0 0] | 0.00 | flat |
| [0 0 1] | −0.10 | flat |

The band at the electrons' edge, in eV from that edge, through k = (0.238, −0.403, 0):

| Distance (Å⁻¹) | Along [−1 2 0] | Along [2 1 0] | Along [0 0 1] |
| --- | --- | --- | --- |
| −0.24 | 0.1402 | 0.0502 | 0.0002 |
| −0.22 | 0.1278 | 0.0440 | 0.0003 |
| −0.20 | 0.1140 | 0.0386 | 0.0003 |
| −0.18 | 0.0993 | 0.0336 | 0.0004 |
| −0.16 | 0.0842 | 0.0290 | 0.0004 |
| −0.14 | 0.0692 | 0.0244 | 0.0004 |
| −0.12 | 0.0546 | 0.0197 | 0.0003 |
| −0.10 | 0.0410 | 0.0149 | 0.0003 |
| −0.08 | 0.0286 | 0.0103 | 0.0002 |
| −0.06 | 0.0178 | 0.0061 | 0.0001 |
| −0.04 | 0.0091 | 0.0029 | 0.0001 |
| −0.02 | 0.0030 | 0.0008 | 0.0001 |
| 0.00 | 0.0001 | 0.0001 | 0.0001 |
| 0.02 | 0.0007 | 0.0008 | 0.0001 |
| 0.04 | 0.0054 | 0.0028 | 0.0001 |
| 0.06 | 0.0143 | 0.0060 | 0.0001 |
| 0.08 | 0.0272 | 0.0102 | 0.0002 |
| 0.10 | 0.0438 | 0.0153 | 0.0002 |
| 0.12 | 0.0632 | 0.0212 | 0.0003 |
| 0.14 | 0.0847 | 0.0277 | 0.0003 |
| 0.16 | 0.1076 | 0.0349 | 0.0004 |
| 0.18 | 0.1311 | 0.0427 | 0.0004 |
| 0.20 | 0.1548 | 0.0509 | 0.0003 |
| 0.22 | 0.1786 | 0.0597 | 0.0003 |
| 0.24 | 0.2025 | 0.0689 | 0.0002 |

Its rises and masses are found in the same way.

| Along | Rise (meV) | Mass (mₑ) |
| --- | --- | --- |
| [−1 2 0] | 7.15 | 0.85 |
| [2 1 0] | 2.75 | 2.2 |
| [0 0 1] | 0.00 | flat |

### Effective masses

The mass that counts for conduction averages over every valley and band that the carriers occupy. With one time τ between collisions, σ = ne²τ/m, so the calculated σ/τ and n give the tensor 1/m without any knowledge of τ.

For holes at 300 K, BoltzTraP2 returned these densities and conductivities, with σ/τ in 10¹⁶ S/(m s):

| Fermi level into the band (eV) | Holes per cm³ | xx | xy | xz | yy | yz | zz |
| --- | --- | --- | --- | --- | --- | --- | --- |
| −0.280 | 1.33×10¹⁶ | 0.0008 | −0.0008 | 0.0000 | 0.0369 | 0.0000 | 0.0000 |
| −0.260 | 2.89×10¹⁶ | 0.0018 | −0.0017 | 0.0000 | 0.0799 | 0.0000 | 0.0000 |
| −0.240 | 6.26×10¹⁶ | 0.0039 | −0.0037 | 0.0000 | 0.1732 | −0.0001 | 0.0000 |
| −0.220 | 1.36×10¹⁷ | 0.0083 | −0.0080 | 0.0000 | 0.3754 | −0.0001 | 0.0000 |
| −0.200 | 2.94×10¹⁷ | 0.0181 | −0.0174 | 0.0000 | 0.8137 | −0.0003 | 0.0000 |
| −0.180 | 6.37×10¹⁷ | 0.0392 | −0.0378 | 0.0000 | 1.7634 | −0.0006 | 0.0001 |
| −0.160 | 1.38×10¹⁸ | 0.0849 | −0.0818 | 0.0000 | 3.8205 | −0.0014 | 0.0001 |
| −0.140 | 2.99×10¹⁸ | 0.1838 | −0.1772 | 0.0001 | 8.2729 | −0.0030 | 0.0003 |
| −0.120 | 6.46×10¹⁸ | 0.3972 | −0.3831 | 0.0001 | 17.8926 | −0.0066 | 0.0007 |
| −0.100 | 1.39×10¹⁹ | 0.8550 | −0.8257 | 0.0003 | 38.5984 | −0.0142 | 0.0015 |
| −0.080 | 2.99×10¹⁹ | 1.8264 | −1.7687 | 0.0007 | 82.8108 | −0.0304 | 0.0032 |
| −0.060 | 6.35×10¹⁹ | 3.8384 | −3.7391 | 0.0014 | 175.6560 | −0.0646 | 0.0068 |

Between those rows, the 1.0×10¹⁷ holes per cm³ of a net doping of 10¹⁷ have this σ/τ, in the same unit:

```
    0.0062    -0.0059     0.0000
   -0.0059     0.2768    -0.0001
    0.0000    -0.0001     0.0000
```

Dividing by ne²/mₑ = 0.2818, also in that unit, gives 1/m in 1/mₑ:

```
    0.022    -0.021     0.000
   -0.021     0.982     0.000
    0.000     0.000     0.000
```

Its principal masses are 1.0 along [0 1 0], over 30 along [1 0 0] and over 30 along [0 0 1]. The conductivity mass of grains side by side is their harmonic mean, 2.99 mₑ. The Fermi level lies 0.228 eV from the edge, inside the gap, where one parabolic band of free electrons would hold 3.73×10¹⁵ per cm³. The density-of-states mass is therefore (1.00×10¹⁷/3.73×10¹⁵)^(2/3) = 8.96 mₑ.

With four different tenths of the k-points left out of the fit, though never the two at the edges, the conductivity mass is 2.982, 2.984, 2.978 and 2.984. Its largest change, 0.0098 mₑ, is taken as the error from the sampling.

For electrons at 300 K, BoltzTraP2 returned these densities and conductivities, with σ/τ in 10¹⁶ S/(m s):

| Fermi level into the band (eV) | Electrons per cm³ | xx | xy | xz | yy | yz | zz |
| --- | --- | --- | --- | --- | --- | --- | --- |
| −0.250 | 1.43×10¹⁶ | 0.0159 | −0.0102 | 0.0000 | 0.0282 | 0.0000 | 0.0000 |
| −0.230 | 3.11×10¹⁶ | 0.0345 | −0.0221 | 0.0000 | 0.0611 | 0.0000 | 0.0000 |
| −0.210 | 6.73×10¹⁶ | 0.0748 | −0.0478 | 0.0000 | 0.1325 | −0.0001 | 0.0001 |
| −0.190 | 1.46×10¹⁷ | 0.1621 | −0.1037 | 0.0000 | 0.2871 | −0.0001 | 0.0002 |
| −0.170 | 3.16×10¹⁷ | 0.3513 | −0.2246 | 0.0001 | 0.6221 | −0.0002 | 0.0004 |
| −0.150 | 6.85×10¹⁷ | 0.7609 | −0.4865 | 0.0002 | 1.3474 | −0.0005 | 0.0009 |
| −0.130 | 1.48×10¹⁸ | 1.6466 | −1.0529 | 0.0005 | 2.9156 | −0.0011 | 0.0019 |
| −0.110 | 3.20×10¹⁸ | 3.5560 | −2.2739 | 0.0011 | 6.2966 | −0.0024 | 0.0040 |
| −0.090 | 6.90×10¹⁸ | 7.6476 | −4.8903 | 0.0023 | 13.5411 | −0.0051 | 0.0087 |
| −0.070 | 1.48×10¹⁹ | 16.3022 | −10.4246 | 0.0050 | 28.8639 | −0.0110 | 0.0185 |
| −0.050 | 3.11×10¹⁹ | 34.1324 | −21.8243 | 0.0104 | 60.4316 | −0.0230 | 0.0392 |
| −0.030 | 6.38×10¹⁹ | 69.0665 | −44.1325 | 0.0212 | 122.3110 | −0.0466 | 0.0807 |

Between those rows, the 1.0×10¹⁷ electrons per cm³ of a net doping of 10¹⁷ have this σ/τ, in the same unit:

```
    0.1111    -0.0711     0.0000
   -0.0711     0.1968    -0.0001
    0.0000    -0.0001     0.0001
```

Dividing by ne²/mₑ = 0.2818, also in that unit, gives 1/m in 1/mₑ:

```
    0.394    -0.252     0.000
   -0.252     0.698     0.000
    0.000     0.000     0.000
```

Its principal masses are 1.2 along [−1 2 0], 4.0 along [2 1 0] and over 30 along [0 0 1]. The conductivity mass of grains side by side is their harmonic mean, 2.74 mₑ. The Fermi level lies 0.200 eV from the edge, inside the gap, where one parabolic band of free electrons would hold 1.11×10¹⁶ per cm³. The density-of-states mass is therefore (1.00×10¹⁷/1.11×10¹⁶)^(2/3) = 4.34 mₑ.

With four different tenths of the k-points left out of the fit, though never the two at the edges, the conductivity mass is 2.751, 2.752, 2.750 and 2.744. Its largest change, 0.0074 mₑ, is taken as the error from the sampling. BoltzTraP2's four fits and sums, for both carriers, took 32 s on 4 CPUs (AMD EPYC).

Hotter carriers reach further from the edge, where a band is no longer a parabola and other valleys begin:

| Carriers | T (K) | Lightest | Middle | Heaviest | Conductivity mass | Density-of-states mass |
| --- | --- | --- | --- | --- | --- | --- |
| holes | 300 | 1.02 | over 30 | over 30 | 2.99 | 8.96 |
| holes | 600 | 1.39 | over 30 | over 30 | 4.06 | 8.76 |
| holes | 900 | 2.10 | over 30 | over 30 | 5.96 | 9.22 |
| electrons | 300 | 1.19 | 3.97 | over 30 | 2.74 | 4.34 |
| electrons | 600 | 1.53 | 4.84 | over 30 | 3.49 | 4.61 |
| electrons | 900 | 1.78 | 5.68 | over 30 | 4.07 | 4.78 |

### The undoped crystal

A band holds carriers as N = 2(m kT/2πħ²)^(3/2) levels at its edge would, with m the density-of-states mass above. Heat then excites nᵢ = √(N_c N_v) exp(−E_g/2kT) of each kind. The gap is 2.283 + 4.029 = 6.312 eV, with the correction from the dielectric-dependent hybrid of r²SCAN, and is kept at its value for atoms at rest.

| T (K) | N_c (per cm³) | N_v (per cm³) | E_g/2kT | nᵢ (per cm³) | Fermi level above the valence top (eV) |
| --- | --- | --- | --- | --- | --- |
| 300 | 2.27×10²⁰ | 6.73×10²⁰ | 122.08 | 3.73×10⁻³³ | 3.170 |
| 600 | 7.02×10²⁰ | 1.84×10²¹ | 61.04 | 3.51×10⁻⁶ | 3.181 |
| 900 | 1.36×10²¹ | 3.65×10²¹ | 40.69 | 4740 | 3.194 |

### Limits

A mass's error bar is its largest change when a tenth of the k-points is left out of the fit. That covers the sampling alone, and not the functional or the model. Along [1 0 0] and [0 0 1] the holes' mass is over 3, so their motion that way would be by hopping, and band transport's values along it aren't to be believed. Along [2 1 0] and [0 0 1] the electrons' mass is over 3, so their motion that way would be by hopping, and band transport's values along it aren't to be believed. Two of the holes' bands meet within 0.1 eV of the edge. The series rounds such a crossing, which can move the mass by more than its error bar. Spin–orbit coupling is left out of S20, though heavy elements make up much of a band edge in the run that relaxed the cell, so that side's mass is uncertain. No Boltzmann mobility is given. It would need the static permittivity and the elastic constants of this cell from DFT. Whether the crystal can be doped is a question for its defects.

## Thermoelectric transport in RbXeF3 (S20)

The bands are VASP's, in r²SCAN, with a Hubbard U where the polymorph has one.

The values are those of state S20, which stands for the polymorph. The bands, and any rates of scattering, are those of the calculation of the carriers.

### From the bands alone

The Seebeck coefficient S is the mean entropy that a carrier takes with it, over its charge. It depends on how the time between collisions changes with energy, and not on its size, so with few carriers, all of one kind, the bands nearly settle it. Rigid bands are filled to each doping. Two simple models show how much it hangs on the scattering: one time for all carriers, and a rate in proportion to the density of states, as sound waves give. σ/τ is the conductivity for each second of that one time. A mean S is tr(σS)/tr σ, in which each direction counts by its conductivity, so off-diagonal terms can put it outside the three entries shown. The second model's rate can turn the sign of S, which is that model's doing and no prediction. Where heat excites about as many carriers as the doping gives, electrons and holes cancel in S, which then hangs on the gap and on the ratio of their times.

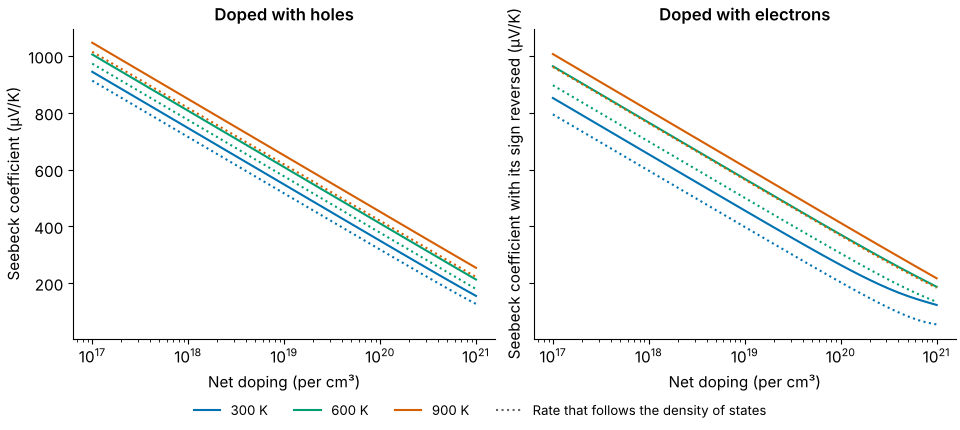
The Seebeck coefficient of RbXeF3 (S20) from its bands alone, for grains side by side. Solid lines give every carrier the same time between collisions, and dotted ones a rate of scattering in proportion to the density of states.

With holes, BoltzTraP2's sums give the following, with S in μV/K:

| T (K) | Net doping per cm³ | Fermi level into the band (eV) | S xx | S yy | S zz | Mean S | Mean S in the second model | σ/τ (S/(m s)) |
| --- | --- | --- | --- | --- | --- | --- | --- | --- |
| 300 | 10¹⁷ | −0.228 | +909 | +945 | +1165 | +944 | +913 | 9.43×10¹⁴ |
| 300 | 3×10¹⁷ | −0.199 | +814 | +851 | +1070 | +850 | +818 | 2.83×10¹⁵ |
| 300 | 10¹⁸ | −0.168 | +710 | +747 | +966 | +746 | +715 | 9.43×10¹⁵ |
| 300 | 3×10¹⁸ | −0.140 | +616 | +652 | +872 | +651 | +620 | 2.83×10¹⁶ |
| 300 | 10¹⁹ | −0.109 | +512 | +549 | +769 | +548 | +516 | 9.43×10¹⁶ |
| 300 | 3×10¹⁹ | −0.080 | +417 | +454 | +676 | +453 | +422 | 2.83×10¹⁷ |
| 300 | 10²⁰ | −0.048 | +315 | +351 | +578 | +349 | +318 | 9.42×10¹⁷ |
| 300 | 3×10²⁰ | −0.016 | +223 | +257 | +499 | +256 | +225 | 2.81×10¹⁸ |
| 300 | 10²¹ | +0.027 | +143 | +156 | +433 | +155 | +127 | 9.11×10¹⁸ |
| 600 | 10¹⁷ | −0.508 | +1125 | +1002 | +1190 | +1005 | +973 | 6.95×10¹⁴ |
| 600 | 3×10¹⁷ | −0.451 | +1030 | +907 | +1096 | +911 | +878 | 2.08×10¹⁵ |
| 600 | 10¹⁸ | −0.389 | +926 | +803 | +992 | +807 | +775 | 6.95×10¹⁵ |
| 600 | 3×10¹⁸ | −0.332 | +832 | +709 | +897 | +712 | +680 | 2.08×10¹⁶ |
| 600 | 10¹⁹ | −0.270 | +728 | +605 | +793 | +609 | +576 | 6.94×10¹⁶ |
| 600 | 3×10¹⁹ | −0.213 | +634 | +510 | +699 | +514 | +481 | 2.08×10¹⁷ |
| 600 | 10²⁰ | −0.150 | +532 | +407 | +594 | +410 | +378 | 6.90×10¹⁷ |
| 600 | 3×10²⁰ | −0.091 | +441 | +312 | +497 | +316 | +283 | 2.04×10¹⁸ |
| 600 | 10²¹ | −0.022 | +350 | +208 | +385 | +213 | +179 | 6.44×10¹⁸ |
| 900 | 10¹⁷ | −0.815 | +1157 | +1041 | +1155 | +1047 | +1015 | 4.73×10¹⁴ |
| 900 | 3×10¹⁷ | −0.730 | +1062 | +946 | +1061 | +952 | +920 | 1.42×10¹⁵ |
| 900 | 10¹⁸ | −0.636 | +958 | +842 | +957 | +848 | +817 | 4.73×10¹⁵ |
| 900 | 3×10¹⁸ | −0.551 | +863 | +747 | +862 | +754 | +722 | 1.42×10¹⁶ |
| 900 | 10¹⁹ | −0.458 | +760 | +644 | +758 | +650 | +618 | 4.73×10¹⁶ |
| 900 | 3×10¹⁹ | −0.372 | +665 | +549 | +664 | +555 | +523 | 1.42×10¹⁷ |
| 900 | 10²⁰ | −0.278 | +561 | +445 | +559 | +452 | +420 | 4.70×10¹⁷ |
| 900 | 3×10²⁰ | −0.192 | +467 | +351 | +464 | +357 | +325 | 1.39×10¹⁸ |
| 900 | 10²¹ | −0.094 | +363 | +247 | +356 | +254 | +222 | 4.42×10¹⁸ |

With four different tenths of the k-points left out of the fit, the mean S at 300 K and 10¹⁹ holes per cm³ is +547.1, +547.2, +547.0 and +547.1.

With electrons, BoltzTraP2's sums give the following, with S in μV/K:

| T (K) | Net doping per cm³ | Fermi level into the band (eV) | S xx | S yy | S zz | Mean S | Mean S in the second model | σ/τ (S/(m s)) |
| --- | --- | --- | --- | --- | --- | --- | --- | --- |
| 300 | 10¹⁷ | −0.200 | −849 | −860 | −878 | −852 | −794 | 1.03×10¹⁵ |
| 300 | 3×10¹⁷ | −0.171 | −754 | −765 | −783 | −757 | −700 | 3.08×10¹⁵ |
| 300 | 10¹⁸ | −0.140 | −650 | −662 | −679 | −654 | −596 | 1.03×10¹⁶ |
| 300 | 3×10¹⁸ | −0.112 | −556 | −567 | −585 | −559 | −501 | 3.08×10¹⁶ |
| 300 | 10¹⁹ | −0.080 | −452 | −464 | −481 | −456 | −398 | 1.02×10¹⁷ |
| 300 | 3×10¹⁹ | −0.051 | −359 | −371 | −387 | −363 | −304 | 3.04×10¹⁷ |
| 300 | 10²⁰ | −0.017 | −259 | −274 | −284 | −264 | −203 | 9.87×10¹⁷ |
| 300 | 3×10²⁰ | +0.020 | −177 | −198 | −192 | −184 | −117 | 2.77×10¹⁸ |
| 300 | 10²¹ | +0.074 | −110 | −138 | −81 | −123 | −55 | 8.08×10¹⁸ |
| 600 | 10¹⁷ | −0.458 | −953 | −976 | −914 | −964 | −897 | 8.07×10¹⁴ |
| 600 | 3×10¹⁷ | −0.401 | −858 | −881 | −820 | −869 | −802 | 2.42×10¹⁵ |
| 600 | 10¹⁸ | −0.339 | −754 | −777 | −716 | −766 | −699 | 8.07×10¹⁵ |
| 600 | 3×10¹⁸ | −0.282 | −660 | −683 | −621 | −671 | −604 | 2.42×10¹⁶ |
| 600 | 10¹⁹ | −0.220 | −556 | −579 | −517 | −567 | −500 | 8.06×10¹⁶ |
| 600 | 3×10¹⁹ | −0.162 | −462 | −485 | −423 | −473 | −406 | 2.41×10¹⁷ |
| 600 | 10²⁰ | −0.098 | −360 | −382 | −318 | −371 | −305 | 7.98×10¹⁷ |
| 600 | 3×10²⁰ | −0.037 | −269 | −291 | −221 | −280 | −216 | 2.34×10¹⁸ |
| 600 | 10²¹ | +0.040 | −177 | −196 | −109 | −187 | −134 | 7.37×10¹⁸ |
| 900 | 10¹⁷ | −0.738 | −999 | −1012 | −934 | −1007 | −961 | 6.93×10¹⁴ |
| 900 | 3×10¹⁷ | −0.653 | −904 | −918 | −840 | −912 | −867 | 2.08×10¹⁵ |
| 900 | 10¹⁸ | −0.560 | −800 | −814 | −736 | −808 | −763 | 6.93×10¹⁵ |
| 900 | 3×10¹⁸ | −0.475 | −706 | −719 | −641 | −714 | −668 | 2.08×10¹⁶ |
| 900 | 10¹⁹ | −0.381 | −602 | −616 | −538 | −610 | −565 | 6.93×10¹⁶ |
| 900 | 3×10¹⁹ | −0.296 | −508 | −521 | −443 | −515 | −470 | 2.08×10¹⁷ |
| 900 | 10²⁰ | −0.201 | −404 | −418 | −338 | −412 | −368 | 6.89×10¹⁷ |
| 900 | 3×10²⁰ | −0.112 | −311 | −323 | −242 | −318 | −277 | 2.04×10¹⁸ |
| 900 | 10²¹ | −0.006 | −211 | −221 | −131 | −217 | −184 | 6.53×10¹⁸ |

With four different tenths of the k-points left out of the fit, the mean S at 300 K and 10¹⁹ electrons per cm³ is −456.0, −456.0, −456.1 and −455.9.

### Limits

The error bar on a Seebeck coefficient from the bands alone is its largest change when a tenth of the k-points is left out of the fit. That covers the sampling alone, and not the functional or the model. Along [1 0 0] and [0 0 1] the holes' mass is over 3, so their motion that way would be by hopping, and band transport's values along it aren't to be believed. Along [2 1 0] and [0 0 1] the electrons' mass is over 3, so their motion that way would be by hopping, and band transport's values along it aren't to be believed. Two of the holes' bands meet within 0.1 eV of the edge. The series rounds such a crossing, which can move the mass by more than its error bar. Spin–orbit coupling is left out of S20, though heavy elements make up much of a band edge in the run that relaxed the cell, so that side's mass is uncertain. No power factor is given. It would need the static permittivity and the elastic constants of this cell from DFT. The bands are taken as rigid, and as they are at 0 K. Whether the crystal can be doped so far, or survives these temperatures, isn't decided here.
